# Simulated properties of Cs6KTlZn6Au4Cl24, polymorph S18

The nominal charges in Cs6KTlZn6Au4Cl24 are Cs +1, K +1, Tl +1, Zn +2, Au +1 and Cl -1. A structure search gave the polymorphs and their orderings their names. “The learned potential” is the interatomic potential of that search. These logs supplement a report on the compound, whose other calculations supply the inputs that aren't derived here.

S18, an ordered state, as relaxed in r²SCAN+rVV10 with no U, in fractional coordinates:
P1; a 9.521, b 10.002, c 13.804, α 81.8, β 76.1, γ 88.4
Cs 0.721 0.021 0.689
Cs 0.787 0.250 0.005
Cs 0.186 0.969 0.299
Cs 0.983 0.494 0.577
Cs 0.446 0.432 0.346
Cs 0.454 0.524 0.707
K 0.066 0.820 0.967
Tl 0.096 0.390 0.139
Zn 0.518 0.854 0.017
Zn 0.843 0.246 0.395
Zn 0.165 0.151 0.685
Zn 0.615 0.912 0.422
Zn 0.341 0.174 0.899
Zn 0.242 0.817 0.598
Au 0.797 0.617 0.889
Au 0.741 0.879 0.172
Au 0.435 0.510 0.028
Au 0.897 0.684 0.295
Cl 0.749 0.672 0.733
Cl 0.270 0.705 0.464
Cl 0.141 0.701 0.746
Cl 0.948 0.219 0.761
Cl 0.854 0.575 0.042
Cl 0.526 0.765 0.179
Cl 0.412 0.714 0.933
Cl 0.734 0.934 0.933
Cl 0.176 0.335 0.912
Cl 0.565 0.254 0.840
Cl 0.438 0.309 0.127
Cl 0.334 0.012 0.039
Cl 0.082 0.294 0.374
Cl 0.700 0.323 0.529
Cl 0.782 0.324 0.252
Cl 0.125 0.675 0.193
Cl 0.506 0.057 0.332
Cl 0.949 0.006 0.140
Cl 0.831 0.006 0.430
Cl 0.678 0.686 0.412
Cl 0.481 0.875 0.590
Cl 0.283 0.027 0.796
Cl 0.116 0.011 0.574
Cl 0.303 0.317 0.590
Cs has 7 to 9 Cl at 3.33–3.92 Å; K has 8 Cl at 3.11–3.64 Å; Tl has 6 Cl at 3.07–3.33 Å; Zn has 4 Cl at 2.18–2.38 Å; Au has 2 Cl at 2.27–2.35 Å.
By those neighbours, the Cs polyhedra share corners, edges and faces with one another and form a three-dimensional network; no two K share an anion; no two Tl share an anion; the Zn polyhedra share corners with one another and form isolated groups; no two Au share an anion. All the bonds between cations and anions together form a three-dimensional network.

A calculation below may use another cell or other axes, or relax the structure again.

## Thermal expansion and heat capacity of polymorph S18

The phonons here are calculated in the learned interatomic potential that was used for the structure search.

A harmonic crystal doesn't expand. A real one does because its frequencies change with strain, so that straining it can lower the phonons' free energy at the cost of some elastic energy. Two routes are taken. The first expands to first order about the static structure, which gives every direction. The second finds the least of the free energy over several volumes, which also gives the bulk modulus against temperature, but it keeps the static shape of the cell at each volume. Neither includes the change of frequency that the phonons' own amplitudes bring.

### Polymorph S18

The structure (P1, 42 atoms) was taken from DFT and relaxed again in the learned potential, since phonons need a structure at rest in the forces that are used. Its volume went from 30.066 to 30.236 Å³ per atom, a change of 0.6%, and the furthest that an atom moved within the cell was 0.103 Å. The conventional cell is then a = 9.543, b = 10.013 and c = 13.806 Å, with α = 82.5°, β = 76.2° and γ = 88.5°.

The force constants come from moving each of the 42 atoms of the primitive cell by ±0.02 Å along three axes, in a supercell of 210 atoms whose shortest repeat is 18.6 Å. On a mesh of 8×8×6 wave vectors, which avoids Γ, the frequencies reach 10.69 THz and average 3.99 THz. As interpolated, the lowest is imaginary, at 0.04i THz, and the 0.03% of the modes that are imaginary or under 0.1 THz are left out of every sum.

The mesh's modes are spread as follows, per atom of the crystal. Each mode is divided among the elements by their shares of its kinetic energy.

| Frequency (THz) | All | Cl | K | Zn | Cs | Au | Tl |
| --- | --- | --- | --- | --- | --- | --- | --- |
| 0.00 to 0.36 | 0.0250 | 0.0067 | 0.0004 | 0.0028 | 0.0065 | 0.0070 | 0.0017 |
| 0.36 to 0.71 | 0.1649 | 0.0411 | 0.0016 | 0.0123 | 0.0464 | 0.0508 | 0.0127 |
| 0.71 to 1.07 | 0.2340 | 0.0536 | 0.0023 | 0.0175 | 0.0765 | 0.0629 | 0.0211 |
| 1.07 to 1.43 | 0.2339 | 0.0542 | 0.0045 | 0.0217 | 0.0832 | 0.0546 | 0.0156 |
| 1.43 to 1.78 | 0.2004 | 0.0575 | 0.0092 | 0.0257 | 0.0637 | 0.0352 | 0.0091 |
| 1.78 to 2.14 | 0.2142 | 0.0814 | 0.0127 | 0.0391 | 0.0567 | 0.0212 | 0.0032 |
| 2.14 to 2.49 | 0.1887 | 0.0929 | 0.0086 | 0.0428 | 0.0308 | 0.0104 | 0.0033 |
| 2.49 to 2.85 | 0.1600 | 0.1021 | 0.0039 | 0.0283 | 0.0195 | 0.0050 | 0.0013 |
| 2.85 to 3.21 | 0.1524 | 0.1017 | 0.0102 | 0.0238 | 0.0128 | 0.0030 | 0.0009 |
| 3.21 to 3.56 | 0.1789 | 0.1335 | 0.0035 | 0.0257 | 0.0106 | 0.0049 | 0.0007 |
| 3.56 to 3.92 | 0.1455 | 0.1159 | 0.0052 | 0.0145 | 0.0073 | 0.0023 | 0.0003 |
| 3.92 to 4.28 | 0.1834 | 0.1507 | 0.0035 | 0.0178 | 0.0086 | 0.0024 | 0.0005 |
| 4.28 to 4.63 | 0.0992 | 0.0849 | 0.0011 | 0.0071 | 0.0042 | 0.0013 | 0.0007 |
| 4.63 to 4.99 | 0.0574 | 0.0478 | 0.0046 | 0.0027 | 0.0016 | 0.0005 | 0.0002 |
| 6.06 to 6.41 | 0.0238 | 0.0178 | 0.0000 | 0.0059 | 0.0000 | 0.0000 | 0.0000 |
| 6.41 to 6.77 | 0.0238 | 0.0181 | 0.0000 | 0.0056 | 0.0000 | 0.0000 | 0.0000 |
| 6.77 to 7.13 | 0.0528 | 0.0399 | 0.0000 | 0.0127 | 0.0000 | 0.0001 | 0.0000 |
| 7.13 to 7.48 | 0.0559 | 0.0432 | 0.0000 | 0.0124 | 0.0001 | 0.0002 | 0.0000 |
| 7.48 to 7.84 | 0.0570 | 0.0441 | 0.0000 | 0.0127 | 0.0000 | 0.0002 | 0.0000 |
| 7.84 to 8.20 | 0.0305 | 0.0237 | 0.0000 | 0.0066 | 0.0000 | 0.0002 | 0.0000 |
| 8.20 to 8.55 | 0.0507 | 0.0428 | 0.0000 | 0.0077 | 0.0000 | 0.0002 | 0.0000 |
| 8.55 to 8.91 | 0.0625 | 0.0520 | 0.0000 | 0.0095 | 0.0000 | 0.0010 | 0.0000 |
| 8.91 to 9.27 | 0.0476 | 0.0379 | 0.0000 | 0.0097 | 0.0000 | 0.0000 | 0.0000 |
| 9.27 to 9.62 | 0.1114 | 0.0964 | 0.0000 | 0.0139 | 0.0000 | 0.0010 | 0.0000 |
| 9.62 to 9.98 | 0.0791 | 0.0565 | 0.0000 | 0.0216 | 0.0000 | 0.0010 | 0.0000 |
| 9.98 to 10.34 | 0.1110 | 0.0789 | 0.0000 | 0.0174 | 0.0000 | 0.0146 | 0.0000 |
| 10.34 to 10.69 | 0.0557 | 0.0390 | 0.0000 | 0.0111 | 0.0000 | 0.0055 | 0.0000 |

#### Heat capacity and entropy

With x = hν/kT, a mode adds k·x²eˣ/(eˣ − 1)² to the heat capacity, k[x/(eˣ − 1) − ln(1 − e⁻ˣ)] to the entropy, and hν/2 + kT ln(1 − e⁻ˣ) to the free energy. These are averaged over the mesh, and given per atom. The mean square frequency is 25.40 THz², which corresponds to a Debye temperature of (h/k)·√(5⟨ν²⟩/3) = 312 K.

| T (K) | Free energy (meV) | Energy (meV) | Entropy (k) | Cv (k) | Cv (J/(g K)) |
| --- | --- | --- | --- | --- | --- |
| 0 | 24.77 | 24.77 | 0.0000 | 0.0000 | 0.0000 |
| 30 | 24.12 | 25.86 | 0.6727 | 0.9596 | 0.1091 |
| 40 | 23.40 | 26.82 | 0.9908 | 1.2548 | 0.1426 |
| 50 | 22.42 | 28.00 | 1.2971 | 1.4903 | 0.1694 |
| 75 | 18.86 | 31.70 | 1.9863 | 1.9062 | 0.2167 |
| 100 | 13.93 | 36.12 | 2.5752 | 2.1845 | 0.2483 |
| 125 | 7.82 | 41.05 | 3.0850 | 2.3807 | 0.2706 |
| 150 | 0.68 | 46.34 | 3.5321 | 2.5204 | 0.2865 |
| 200 | −16.21 | 57.61 | 4.2836 | 2.6948 | 0.3063 |
| 250 | −36.03 | 69.45 | 4.8964 | 2.7919 | 0.3174 |
| 300 | −58.27 | 81.62 | 5.4110 | 2.8500 | 0.3240 |
| 350 | −82.56 | 93.98 | 5.8533 | 2.8871 | 0.3282 |
| 400 | −108.63 | 106.48 | 6.2405 | 2.9121 | 0.3310 |
| 450 | −136.27 | 119.06 | 6.5846 | 2.9297 | 0.3330 |
| 500 | −165.32 | 131.72 | 6.8940 | 2.9425 | 0.3345 |
| 600 | −227.12 | 157.15 | 7.4321 | 2.9594 | 0.3364 |
| 700 | −293.18 | 182.70 | 7.8891 | 2.9698 | 0.3376 |
| 800 | −362.91 | 208.33 | 8.2861 | 2.9766 | 0.3384 |
| 900 | −435.86 | 234.00 | 8.6370 | 2.9813 | 0.3389 |
| 1000 | −511.66 | 259.70 | 8.9513 | 2.9846 | 0.3393 |

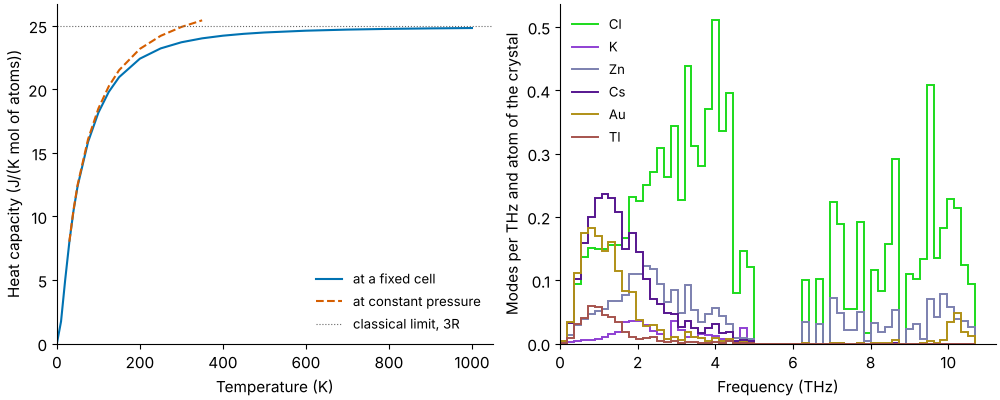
The lattice's heat capacity in S18 (left), and the density of the phonons from which it comes, divided among the elements by their shares of each mode's kinetic energy (right). The curve at constant pressure ends before the strain from warming passes 1.7% in the mean or 3% in one direction.

#### Stiffness

The cell was strained by ±0.6% in each of the six Voigt directions, with shears as engineering strains, and its atoms were relaxed each time. x, y and z are the Cartesian axes in which the conventional cell's unit vectors are a = (1.000, 0.000, 0.000), b = (0.026, 1.000, 0.000), c = (0.239, 0.125, 0.963). Stresses are in GPa, and positive in tension.

| Strain | xx | yy | zz | yz | xz | xy | Energy (meV/atom) | Largest shift (Å) |
| --- | --- | --- | --- | --- | --- | --- | --- | --- |
| +xx | 0.119 | 0.052 | 0.049 | 0.010 | −0.001 | 0.014 | 0.071 | 0.022 |
| −xx | −0.131 | −0.055 | −0.055 | −0.010 | 0.001 | −0.014 | 0.075 | 0.022 |
| +yy | 0.052 | 0.095 | 0.057 | 0.002 | 0.001 | 0.005 | 0.054 | 0.036 |
| −yy | −0.055 | −0.101 | −0.061 | −0.002 | −0.002 | −0.005 | 0.058 | 0.036 |
| +zz | 0.051 | 0.056 | 0.105 | 0.012 | −0.001 | 0.000 | 0.060 | 0.034 |
| −zz | −0.054 | −0.062 | −0.118 | −0.012 | 0.002 | 0.000 | 0.066 | 0.028 |
| +yz | 0.009 | 0.001 | 0.008 | 0.024 | −0.003 | 0.000 | 0.016 | 0.018 |
| −yz | −0.011 | −0.004 | −0.013 | −0.023 | 0.003 | 0.000 | 0.013 | 0.019 |
| +xz | −0.002 | 0.001 | −0.002 | −0.003 | 0.033 | 0.007 | 0.021 | 0.017 |
| −xz | 0.000 | −0.002 | 0.001 | 0.004 | −0.033 | −0.006 | 0.021 | 0.018 |
| +xy | 0.014 | 0.004 | −0.001 | 0.000 | 0.007 | 0.020 | 0.014 | 0.027 |
| −xy | −0.014 | −0.005 | 0.001 | −0.001 | −0.007 | −0.020 | 0.013 | 0.027 |

Each column of the stiffness is the difference between two such stresses over 0.012. So C₁₁ = (0.119 − (−0.131))/0.012 = 20.8 GPa. Making the matrix symmetric and giving it the relaxed structure's symmetry changes no entry by more than 0.2 GPa.

| C (GPa) | xx | yy | zz | yz | xz | xy |
| --- | --- | --- | --- | --- | --- | --- |
| xx | 20.8 | 8.9 | 8.7 | 1.6 | −0.2 | 2.3 |
| yy | 8.9 | 16.3 | 9.8 | 0.3 | 0.2 | 0.8 |
| zz | 8.7 | 9.8 | 18.6 | 1.9 | −0.3 | −0.1 |
| yz | 1.6 | 0.3 | 1.9 | 3.9 | −0.6 | 0.1 |
| xz | −0.2 | 0.2 | −0.3 | −0.6 | 5.5 | 1.1 |
| xy | 2.3 | 0.8 | −0.1 | 0.1 | 1.1 | 3.4 |

Its least eigenvalue is 2.5 GPa, so it resists every strain. Its inverse is the compliance S, and one over the sum of S's upper left nine entries is the static bulk modulus under even pressure, 11.6 GPa.

#### Grüneisen parameters

The force constants were calculated again in each of the twelve strained cells. A mode with eigenvector e and angular frequency ω then has γᵢ = −⟨e|∂D/∂εᵢ|e⟩/(2ω²) = −∂ln ω/∂εᵢ, where D is the dynamical matrix, and its volume parameter is the mean of γ along x, y and z. The optical modes at Γ are these. Modes within 0.005 THz share their mean. No separate long-range electric term is added to the phonons, so the splitting of longitudinal from transverse optical modes is missing at Γ and rough near it.

| Mode | THz | Mostly | γ xx | γ yy | γ zz | γ volume |
| --- | --- | --- | --- | --- | --- | --- |
| 4 | 0.44 | Au 46% | −3.56 | 3.84 | −0.99 | −0.23 |
| 5 | 0.56 | Cs 49% | 1.26 | 3.00 | 2.40 | 2.22 |
| 6 | 0.58 | Cs 35% | 4.32 | 5.27 | 4.53 | 4.71 |
| 7 | 0.63 | Au 38% | 1.84 | 4.03 | 3.59 | 3.15 |
| 8 | 0.67 | Cs 35% | 0.47 | 1.30 | −1.73 | 0.01 |
| 9 | 0.69 | Au 43% | 1.61 | 4.58 | 2.24 | 2.81 |
| 10 | 0.73 | Tl 28% | 0.35 | 1.01 | 0.31 | 0.56 |
| 11 | 0.77 | Cs 47% | 2.47 | 1.36 | 0.82 | 1.55 |
| 12 | 0.80 | Au 27% | 0.91 | 3.12 | 1.72 | 1.92 |
| 13 | 0.84 | Cs 34% | 1.36 | 1.29 | 1.33 | 1.33 |
| 14 | 0.90 | Au 36% | 2.90 | 3.08 | 2.00 | 2.66 |
| 15 | 0.93 | Au 30% | 1.16 | 2.50 | 1.66 | 1.77 |
| 16 | 0.98 | Au 34% | 1.78 | 2.63 | 2.08 | 2.17 |
| 17 | 1.02 | Cs 32% | 2.57 | 2.81 | 1.65 | 2.34 |
| 18 | 1.09 | Cs 42% | 1.86 | 1.95 | 0.68 | 1.50 |
| 19 | 1.10 | Cs 38% | 2.24 | 2.46 | 1.48 | 2.06 |
| 20 | 1.14 | Au 35% | 1.02 | 1.40 | 1.02 | 1.15 |
| 21 | 1.17 | Cs 41% | 1.89 | 2.54 | 2.00 | 2.15 |
| 22 | 1.22 | Cs 41% | 0.90 | 0.82 | 0.79 | 0.84 |
| 23 | 1.23 | Cs 41% | 1.26 | 1.65 | 1.39 | 1.43 |
| 24 | 1.26 | Cs 38% | 1.15 | 1.77 | 1.25 | 1.39 |
| 25 | 1.30 | Cs 39% | 1.42 | 1.61 | 0.61 | 1.21 |
| 26 | 1.35 | Au 37% | 2.19 | 1.62 | 0.84 | 1.55 |
| 27 | 1.37 | Cs 35% | 1.43 | 2.99 | 1.27 | 1.90 |
| 28 | 1.45 | Cs 44% | 2.14 | 1.80 | 1.52 | 1.82 |
| 29 | 1.46 | Cs 42% | 1.55 | 0.28 | 2.00 | 1.28 |
| 30 | 1.49 | Cs 39% | 0.44 | 1.55 | 0.73 | 0.91 |
| 31 | 1.53 | Cl 32% | 1.39 | 2.20 | 0.76 | 1.45 |
| 32 | 1.58 | Cs 44% | 1.32 | 1.57 | 1.99 | 1.63 |
| 33 | 1.62 | Cl 41% | 1.86 | 2.09 | 2.33 | 2.10 |
| 34 | 1.68 | Cl 33% | 1.26 | 1.21 | 1.50 | 1.32 |
| 35 | 1.75 | Cl 32% | 0.79 | 1.53 | 1.29 | 1.20 |
| 36 | 1.79 | Cl 33% | 1.22 | 1.34 | 2.57 | 1.71 |
| 37 | 1.80 | Cl 34% | 0.84 | 1.72 | 1.40 | 1.32 |
| 38 | 1.82 | Cs 38% | 2.21 | 1.04 | 1.80 | 1.69 |
| 39 | 1.87 | Cl 31% | 0.92 | 1.46 | 1.03 | 1.14 |
| 40 | 1.91 | Cl 39% | 0.81 | 0.61 | 1.58 | 1.00 |
| 41 | 1.91 | Cl 35% | 3.07 | 1.58 | 1.69 | 2.11 |
| 42 | 1.95 | Cs 35% | 1.39 | 1.98 | 1.60 | 1.65 |
| 43 | 2.03 | Cl 42% | 1.59 | 0.96 | 1.71 | 1.42 |
| 44 | 2.05 | Cl 55% | 2.10 | 0.66 | 1.95 | 1.57 |
| 45 | 2.12 | Cl 36% | 1.21 | 1.71 | 1.84 | 1.59 |
| 46 | 2.21 | Cl 46% | 2.40 | 1.15 | 1.43 | 1.66 |
| 47 | 2.24 | Cl 41% | 1.35 | 1.13 | 2.12 | 1.53 |
| 48 | 2.27 | Cl 51% | 1.66 | 1.54 | 1.30 | 1.50 |
| 49 | 2.31 | Cl 61% | 0.36 | 0.87 | 1.75 | 1.00 |
| 50 | 2.37 | Cl 44% | 1.22 | 1.36 | 1.43 | 1.33 |
| 51 | 2.41 | Cl 44% | 0.90 | 1.01 | 1.25 | 1.05 |
| 52 | 2.43 | Cl 51% | 0.92 | 1.15 | 1.34 | 1.14 |
| 53 | 2.43 | Cl 51% | 0.92 | 1.15 | 1.34 | 1.14 |
| 54 | 2.53 | Cl 64% | 1.12 | 1.23 | 1.22 | 1.19 |
| 55 | 2.57 | Cl 68% | 1.26 | 1.44 | 1.19 | 1.30 |
| 56 | 2.63 | Cl 62% | 0.95 | 0.97 | 1.33 | 1.08 |
| 57 | 2.65 | Cl 58% | 1.49 | 1.38 | 1.40 | 1.42 |
| 58 | 2.73 | Cl 71% | 1.20 | 1.70 | 2.11 | 1.67 |
| 59 | 2.80 | Cl 75% | 1.30 | 1.37 | 1.67 | 1.45 |
| 60 | 2.85 | Cl 58% | 2.07 | 0.89 | 1.20 | 1.39 |
| 61 | 2.90 | Cl 65% | 1.09 | 0.96 | 1.48 | 1.18 |
| 62 | 2.90 | Cl 56% | 1.09 | 0.96 | 1.48 | 1.18 |
| 63 | 2.97 | Cl 76% | 1.61 | 1.35 | 1.27 | 1.41 |
| 64 | 2.98 | Cl 59% | 0.97 | 1.03 | 1.31 | 1.10 |
| 65 | 3.10 | Cl 64% | 1.42 | 1.96 | 1.69 | 1.69 |
| 66 | 3.18 | Cl 79% | 1.59 | 1.39 | 1.20 | 1.39 |
| 67 | 3.20 | Cl 61% | 0.94 | 0.85 | 0.73 | 0.84 |
| 68 | 3.27 | Cl 73% | 0.59 | 1.12 | 1.01 | 0.91 |
| 69 | 3.30 | Cl 83% | 1.06 | 0.79 | 1.32 | 1.06 |
| 70 | 3.35 | Cl 77% | 1.05 | 1.64 | 1.14 | 1.28 |
| 71 | 3.36 | Cl 75% | 0.90 | 1.18 | 0.91 | 1.00 |
| 72 | 3.43 | Cl 70% | 1.12 | 1.29 | 0.84 | 1.08 |
| 73 | 3.45 | Cl 80% | 0.77 | 0.78 | 1.35 | 0.97 |
| 74 | 3.52 | Cl 79% | 1.05 | 1.40 | 1.15 | 1.20 |
| 75 | 3.56 | Cl 81% | 1.41 | 0.81 | 1.32 | 1.18 |
| 76 | 3.68 | Cl 80% | 1.01 | 1.12 | 1.09 | 1.07 |
| 77 | 3.73 | Cl 76% | 1.03 | 1.04 | 0.72 | 0.93 |
| 78 | 3.77 | Cl 80% | 1.22 | 0.55 | 1.25 | 1.01 |
| 79 | 3.85 | Cl 82% | 0.84 | 0.93 | 0.81 | 0.86 |
| 80 | 3.88 | Cl 74% | 1.15 | 1.06 | 0.74 | 0.98 |
| 81 | 3.98 | Cl 84% | 1.24 | 0.92 | 0.99 | 1.05 |
| 82 | 3.99 | Cl 79% | 0.93 | 0.89 | 1.12 | 0.98 |
| 83 | 4.02 | Cl 85% | 1.00 | 0.93 | 1.01 | 0.98 |
| 84 | 4.08 | Cl 83% | 0.79 | 0.98 | 1.41 | 1.06 |
| 85 | 4.13 | Cl 83% | 1.05 | 0.69 | 0.90 | 0.88 |
| 86 | 4.17 | Cl 80% | 1.06 | 0.79 | 0.86 | 0.91 |
| 87 | 4.21 | Cl 83% | 0.83 | 0.60 | 1.40 | 0.94 |
| 88 | 4.23 | Cl 79% | 0.90 | 0.65 | 0.95 | 0.83 |
| 89 | 4.30 | Cl 91% | 1.17 | 1.37 | 1.04 | 1.20 |
| 90 | 4.32 | Cl 84% | 0.94 | 1.03 | 0.88 | 0.95 |
| 91 | 4.39 | Cl 88% | 0.84 | 0.78 | 0.48 | 0.70 |
| 92 | 4.61 | Cl 83% | 0.57 | 1.15 | 0.23 | 0.65 |
| 93 | 4.64 | Cl 77% | 0.13 | 1.89 | 0.37 | 0.80 |
| 94 | 4.84 | Cl 91% | 1.35 | 1.34 | 0.73 | 1.14 |
| 95 | 6.28 | Cl 75% | 0.49 | 0.95 | 0.66 | 0.70 |
| 96 | 6.71 | Cl 76% | 0.49 | 0.36 | 0.07 | 0.31 |
| 97 | 7.01 | Cl 76% | 0.58 | 0.70 | 0.18 | 0.49 |
| 98 | 7.10 | Cl 73% | 0.46 | 0.04 | 0.37 | 0.29 |
| 99 | 7.12 | Cl 79% | 0.47 | 0.44 | 0.12 | 0.34 |
| 100 | 7.19 | Cl 80% | 0.43 | 0.28 | 0.46 | 0.39 |
| 101 | 7.41 | Cl 73% | 0.75 | 0.35 | 0.68 | 0.59 |
| 102 | 7.65 | Cl 76% | 0.57 | 0.32 | 0.35 | 0.41 |
| 103 | 7.78 | Cl 81% | 0.37 | 0.28 | 0.43 | 0.36 |
| 104 | 8.06 | Cl 76% | −0.15 | 0.28 | 0.22 | 0.12 |
| 105 | 8.19 | Cl 83% | 0.51 | 0.25 | 0.44 | 0.40 |
| 106 | 8.40 | Cl 88% | 0.50 | 0.12 | 0.36 | 0.33 |
| 107 | 8.54 | Cl 80% | 0.36 | 0.11 | 0.07 | 0.18 |
| 108 | 8.58 | Cl 74% | 0.62 | 0.28 | 0.44 | 0.45 |
| 109 | 8.62 | Cl 93% | 0.60 | −0.10 | −0.21 | 0.10 |
| 110 | 8.99 | Cl 84% | 0.20 | 0.32 | 0.29 | 0.27 |
| 111 | 9.14 | Cl 78% | 0.28 | 0.23 | 0.71 | 0.40 |
| 112 | 9.43 | Cl 89% | 0.28 | 0.13 | 0.17 | 0.19 |
| 113 | 9.45 | Cl 93% | 0.32 | −0.01 | 0.11 | 0.14 |
| 114 | 9.52 | Cl 91% | −0.10 | 0.16 | 0.13 | 0.06 |
| 115 | 9.55 | Cl 85% | 0.06 | 0.16 | 0.21 | 0.14 |
| 116 | 9.59 | Cl 72% | 0.23 | 0.25 | 0.41 | 0.30 |
| 117 | 9.78 | Cl 74% | 0.42 | 0.26 | 0.29 | 0.32 |
| 118 | 9.83 | Cl 71% | 0.36 | 0.26 | 0.41 | 0.34 |
| 119 | 9.93 | Cl 68% | 0.22 | 0.33 | 0.23 | 0.26 |
| 120 | 10.00 | Cl 78% | 0.43 | 0.01 | 0.04 | 0.16 |
| 121 | 10.05 | Cl 62% | 0.09 | 0.33 | 0.20 | 0.21 |
| 122 | 10.14 | Cl 75% | 0.28 | −0.06 | 0.10 | 0.10 |
| 123 | 10.18 | Cl 65% | 0.26 | 0.31 | 0.22 | 0.26 |
| 124 | 10.30 | Cl 74% | 0.13 | 0.15 | 0.20 | 0.16 |
| 125 | 10.47 | Cl 71% | 0.04 | 0.10 | 0.03 | 0.05 |
| 126 | 10.62 | Cl 71% | 0.00 | 0.26 | 0.04 | 0.10 |

Over the whole mesh, with the branches numbered by frequency at each wave vector:

| Branch | Range (THz) | Mean γ | Its standard deviation | Heat capacity at 300 K (k) | Mostly |
| --- | --- | --- | --- | --- | --- |
| 1 | 0.04i to 0.41 | 4.32 | 3.06 | 0.969 | Au 28% |
| 2 | 0.09 to 0.50 | 2.91 | 1.41 | 0.994 | Au 28% |
| 3 | 0.18 to 0.54 | 2.23 | 1.45 | 1.000 | Au 30% |
| 4 | 0.42 to 0.57 | 1.87 | 0.88 | 0.999 | Au 32% |
| 5 | 0.49 to 0.62 | 1.61 | 0.69 | 0.999 | Au 33% |
| 6 | 0.55 to 0.66 | 1.80 | 0.63 | 0.999 | Cs 30% |
| 7 | 0.60 to 0.70 | 1.84 | 0.56 | 0.999 | Au 31% |
| 8 | 0.64 to 0.74 | 1.87 | 0.59 | 0.999 | Au 31% |
| 9 | 0.68 to 0.77 | 1.89 | 0.53 | 0.999 | Au 30% |
| 10 | 0.72 to 0.81 | 1.87 | 0.44 | 0.999 | Au 30% |
| 11 | 0.75 to 0.86 | 1.91 | 0.44 | 0.999 | Cs 31% |
| 12 | 0.79 to 0.88 | 2.03 | 0.49 | 0.998 | Cs 33% |
| 13 | 0.84 to 0.92 | 2.06 | 0.46 | 0.998 | Cs 34% |
| 14 | 0.89 to 0.96 | 2.24 | 0.38 | 0.998 | Cs 33% |
| 15 | 0.91 to 0.98 | 2.19 | 0.47 | 0.998 | Cs 35% |
| 16 | 0.94 to 1.01 | 2.10 | 0.44 | 0.998 | Cs 36% |
| 17 | 0.99 to 1.06 | 2.07 | 0.45 | 0.998 | Cs 36% |
| 18 | 1.02 to 1.09 | 1.91 | 0.31 | 0.998 | Cs 34% |
| 19 | 1.06 to 1.12 | 1.79 | 0.28 | 0.997 | Cs 34% |
| 20 | 1.09 to 1.16 | 1.69 | 0.24 | 0.997 | Cs 35% |
| 21 | 1.11 to 1.19 | 1.67 | 0.26 | 0.997 | Cs 38% |
| 22 | 1.17 to 1.24 | 1.64 | 0.23 | 0.997 | Cs 39% |
| 23 | 1.21 to 1.28 | 1.55 | 0.24 | 0.997 | Cs 37% |
| 24 | 1.24 to 1.30 | 1.60 | 0.20 | 0.997 | Cs 35% |
| 25 | 1.28 to 1.34 | 1.49 | 0.23 | 0.996 | Cs 35% |
| 26 | 1.32 to 1.38 | 1.44 | 0.19 | 0.996 | Cs 33% |
| 27 | 1.35 to 1.41 | 1.57 | 0.23 | 0.996 | Cs 35% |
| 28 | 1.37 to 1.45 | 1.58 | 0.24 | 0.996 | Cs 34% |
| 29 | 1.43 to 1.48 | 1.50 | 0.20 | 0.995 | Cs 37% |
| 30 | 1.46 to 1.53 | 1.41 | 0.21 | 0.995 | Cs 36% |
| 31 | 1.50 to 1.57 | 1.42 | 0.18 | 0.995 | Cs 33% |
| 32 | 1.53 to 1.60 | 1.50 | 0.18 | 0.995 | Cs 33% |
| 33 | 1.58 to 1.66 | 1.47 | 0.20 | 0.994 | Cs 31% |
| 34 | 1.63 to 1.71 | 1.38 | 0.20 | 0.994 | Cl 32% |
| 35 | 1.68 to 1.76 | 1.36 | 0.20 | 0.994 | Cl 32% |
| 36 | 1.72 to 1.79 | 1.36 | 0.19 | 0.993 | Cl 32% |
| 37 | 1.76 to 1.82 | 1.51 | 0.16 | 0.993 | Cl 37% |
| 38 | 1.81 to 1.86 | 1.47 | 0.19 | 0.993 | Cl 37% |
| 39 | 1.84 to 1.90 | 1.45 | 0.19 | 0.993 | Cl 37% |
| 40 | 1.87 to 1.93 | 1.51 | 0.20 | 0.992 | Cl 33% |
| 41 | 1.92 to 2.00 | 1.54 | 0.16 | 0.992 | Cl 35% |
| 42 | 1.94 to 2.02 | 1.48 | 0.17 | 0.992 | Cl 37% |
| 43 | 2.00 to 2.07 | 1.52 | 0.13 | 0.991 | Cl 40% |
| 44 | 2.04 to 2.09 | 1.49 | 0.11 | 0.991 | Cl 42% |
| 45 | 2.09 to 2.14 | 1.48 | 0.15 | 0.991 | Cl 42% |
| 46 | 2.12 to 2.21 | 1.41 | 0.13 | 0.990 | Cl 43% |
| 47 | 2.16 to 2.25 | 1.40 | 0.16 | 0.990 | Cl 42% |
| 48 | 2.23 to 2.29 | 1.35 | 0.14 | 0.989 | Cl 48% |
| 49 | 2.26 to 2.33 | 1.28 | 0.14 | 0.989 | Cl 51% |
| 50 | 2.30 to 2.37 | 1.12 | 0.16 | 0.988 | Cl 53% |
| 51 | 2.34 to 2.44 | 1.07 | 0.16 | 0.988 | Cl 52% |
| 52 | 2.39 to 2.46 | 1.08 | 0.15 | 0.988 | Cl 52% |
| 53 | 2.44 to 2.50 | 1.16 | 0.11 | 0.987 | Cl 53% |
| 54 | 2.49 to 2.57 | 1.05 | 0.13 | 0.986 | Cl 60% |
| 55 | 2.55 to 2.63 | 1.18 | 0.12 | 0.986 | Cl 61% |
| 56 | 2.59 to 2.66 | 1.32 | 0.13 | 0.985 | Cl 61% |
| 57 | 2.63 to 2.69 | 1.41 | 0.14 | 0.985 | Cl 64% |
| 58 | 2.68 to 2.74 | 1.51 | 0.11 | 0.984 | Cl 65% |
| 59 | 2.72 to 2.80 | 1.55 | 0.09 | 0.984 | Cl 68% |
| 60 | 2.80 to 2.87 | 1.34 | 0.09 | 0.983 | Cl 69% |
| 61 | 2.87 to 2.92 | 1.21 | 0.09 | 0.982 | Cl 65% |
| 62 | 2.89 to 2.96 | 1.30 | 0.12 | 0.982 | Cl 65% |
| 63 | 2.93 to 3.01 | 1.25 | 0.11 | 0.981 | Cl 65% |
| 64 | 2.99 to 3.06 | 1.48 | 0.17 | 0.981 | Cl 69% |
| 65 | 3.07 to 3.13 | 1.51 | 0.11 | 0.980 | Cl 67% |
| 66 | 3.13 to 3.20 | 1.16 | 0.11 | 0.979 | Cl 70% |
| 67 | 3.19 to 3.24 | 1.01 | 0.13 | 0.978 | Cl 67% |
| 68 | 3.25 to 3.30 | 0.94 | 0.10 | 0.977 | Cl 74% |
| 69 | 3.28 to 3.34 | 1.02 | 0.09 | 0.977 | Cl 76% |
| 70 | 3.33 to 3.37 | 1.10 | 0.12 | 0.976 | Cl 76% |
| 71 | 3.36 to 3.42 | 1.05 | 0.09 | 0.976 | Cl 75% |
| 72 | 3.41 to 3.49 | 1.08 | 0.06 | 0.975 | Cl 74% |
| 73 | 3.44 to 3.53 | 1.01 | 0.06 | 0.974 | Cl 77% |
| 74 | 3.51 to 3.61 | 1.11 | 0.08 | 0.973 | Cl 78% |
| 75 | 3.56 to 3.63 | 1.21 | 0.07 | 0.973 | Cl 77% |
| 76 | 3.67 to 3.75 | 1.10 | 0.07 | 0.971 | Cl 81% |
| 77 | 3.72 to 3.78 | 0.99 | 0.07 | 0.971 | Cl 80% |
| 78 | 3.76 to 3.84 | 1.02 | 0.05 | 0.970 | Cl 80% |
| 79 | 3.80 to 3.89 | 1.04 | 0.07 | 0.969 | Cl 81% |
| 80 | 3.85 to 3.94 | 0.91 | 0.06 | 0.968 | Cl 80% |
| 81 | 3.94 to 4.00 | 0.94 | 0.06 | 0.967 | Cl 83% |
| 82 | 3.98 to 4.03 | 0.97 | 0.06 | 0.967 | Cl 83% |
| 83 | 4.01 to 4.05 | 1.01 | 0.07 | 0.966 | Cl 83% |
| 84 | 4.04 to 4.10 | 0.97 | 0.08 | 0.965 | Cl 82% |
| 85 | 4.08 to 4.14 | 0.90 | 0.11 | 0.965 | Cl 80% |
| 86 | 4.12 to 4.18 | 0.86 | 0.09 | 0.964 | Cl 82% |
| 87 | 4.17 to 4.27 | 0.95 | 0.06 | 0.963 | Cl 83% |
| 88 | 4.23 to 4.31 | 0.91 | 0.04 | 0.962 | Cl 82% |
| 89 | 4.29 to 4.37 | 1.11 | 0.08 | 0.961 | Cl 88% |
| 90 | 4.32 to 4.43 | 0.87 | 0.09 | 0.960 | Cl 86% |
| 91 | 4.39 to 4.47 | 0.86 | 0.08 | 0.959 | Cl 86% |
| 92 | 4.61 to 4.65 | 0.59 | 0.02 | 0.956 | Cl 83% |
| 93 | 4.64 to 4.72 | 0.84 | 0.02 | 0.955 | Cl 76% |
| 94 | 4.83 to 4.91 | 1.14 | 0.02 | 0.951 | Cl 91% |
| 95 | 6.28 to 6.37 | 0.71 | 0.01 | 0.919 | Cl 75% |
| 96 | 6.70 to 6.77 | 0.33 | 0.01 | 0.909 | Cl 76% |
| 97 | 6.95 to 7.01 | 0.42 | 0.03 | 0.902 | Cl 75% |
| 98 | 7.09 to 7.12 | 0.32 | 0.01 | 0.899 | Cl 75% |
| 99 | 7.10 to 7.19 | 0.40 | 0.03 | 0.898 | Cl 80% |
| 100 | 7.19 to 7.28 | 0.39 | 0.02 | 0.896 | Cl 78% |
| 101 | 7.41 to 7.53 | 0.53 | 0.05 | 0.889 | Cl 71% |
| 102 | 7.65 to 7.69 | 0.46 | 0.03 | 0.883 | Cl 77% |
| 103 | 7.76 to 7.85 | 0.34 | 0.01 | 0.880 | Cl 80% |
| 104 | 8.00 to 8.10 | 0.16 | 0.02 | 0.873 | Cl 77% |
| 105 | 8.18 to 8.26 | 0.37 | 0.02 | 0.868 | Cl 82% |
| 106 | 8.40 to 8.45 | 0.32 | 0.01 | 0.862 | Cl 88% |
| 107 | 8.54 to 8.58 | 0.20 | 0.02 | 0.857 | Cl 80% |
| 108 | 8.58 to 8.66 | 0.24 | 0.09 | 0.856 | Cl 84% |
| 109 | 8.62 to 8.72 | 0.27 | 0.08 | 0.854 | Cl 84% |
| 110 | 8.97 to 9.02 | 0.27 | 0.01 | 0.844 | Cl 83% |
| 111 | 9.13 to 9.18 | 0.40 | 0.01 | 0.839 | Cl 76% |
| 112 | 9.43 to 9.45 | 0.09 | 0.08 | 0.830 | Cl 95% |
| 113 | 9.43 to 9.49 | 0.22 | 0.06 | 0.829 | Cl 87% |
| 114 | 9.50 to 9.53 | 0.12 | 0.04 | 0.827 | Cl 87% |
| 115 | 9.53 to 9.56 | 0.15 | 0.05 | 0.826 | Cl 84% |
| 116 | 9.60 to 9.63 | 0.28 | 0.01 | 0.824 | Cl 76% |
| 117 | 9.72 to 9.80 | 0.35 | 0.03 | 0.819 | Cl 76% |
| 118 | 9.80 to 9.86 | 0.34 | 0.02 | 0.817 | Cl 70% |
| 119 | 9.93 to 9.98 | 0.27 | 0.02 | 0.813 | Cl 67% |
| 120 | 9.98 to 10.02 | 0.17 | 0.04 | 0.811 | Cl 74% |
| 121 | 10.01 to 10.07 | 0.16 | 0.06 | 0.810 | Cl 67% |
| 122 | 10.13 to 10.20 | 0.09 | 0.02 | 0.806 | Cl 74% |
| 123 | 10.17 to 10.30 | 0.23 | 0.04 | 0.803 | Cl 69% |
| 124 | 10.29 to 10.40 | 0.21 | 0.05 | 0.801 | Cl 69% |
| 125 | 10.47 to 10.51 | 0.05 | 0.01 | 0.795 | Cl 72% |
| 126 | 10.61 to 10.69 | 0.11 | 0.01 | 0.790 | Cl 71% |

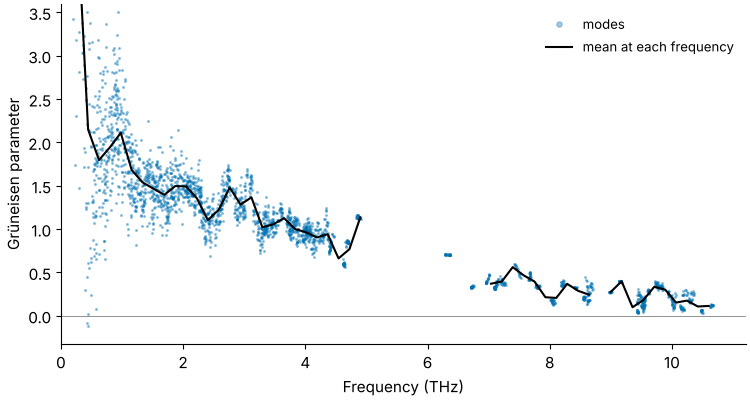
The volume Grüneisen parameters of 2,500 modes of S18 picked at random from the mesh, of which 19 lie outside the plot. A positive one softens as the crystal swells. Modes with a negative one hold 0.0% of the heat capacity at 300 K.

#### Expansion to first order

Warming at a fixed cell builds up a thermal pressure, positive in compression, whose slope with temperature is Σ c·γᵢ/V over the modes, where c is a mode's heat capacity. Letting the cell yield turns that into α = S·Σ c·γ/V. At 300 K, Cv = 2.8500 k per atom and V = 30.236 Å³ per atom, so Cv/V = 1.3014 MPa/K.

| Direction | γ, weighted by heat capacity | Thermal pressure's slope (MPa/K) | α (10⁻⁶/K) |
| --- | --- | --- | --- |
| xx | 1.145 | 1.490 | 28.99 |
| yy | 1.255 | 1.633 | 72.26 |
| zz | 1.118 | 1.455 | 18.41 |
| yz | 0.318 | 0.414 | 80.82 |
| xz | 0.022 | 0.029 | 16.28 |
| xy | 0.061 | 0.080 | −20.22 |

The first three add up to a volume coefficient of 119.7×10⁻⁶/K, and the shears are engineering strains. The tensor's principal values are −7.2, 32.6, 94.3×10⁻⁶/K. Zero-point motion alone swells the static cell by 0.72% in volume. The heat capacity at constant pressure adds T·V·α·C·α, which is 0.1447 k per atom at 300 K.

| T (K) | γ = αBV/Cv | α along a (10⁻⁶/K) | along b | along c | α volume | Volume over the static one (%) | Cp (J/(K mol of atoms)) |
| --- | --- | --- | --- | --- | --- | --- | --- |
| 30 | 1.527 | 11.84 | 44.10 | 12.14 | 57.92 | 0.808 | 8.013 |
| 40 | 1.448 | 15.28 | 50.89 | 16.84 | 71.78 | 0.873 | 10.500 |
| 50 | 1.392 | 17.87 | 55.71 | 20.38 | 81.98 | 0.951 | 12.495 |
| 75 | 1.294 | 21.95 | 62.82 | 25.68 | 97.44 | 1.177 | 16.061 |
| 100 | 1.223 | 24.30 | 66.36 | 28.37 | 105.58 | 1.432 | 18.488 |
| 125 | 1.173 | 25.80 | 68.31 | 29.90 | 110.36 | 1.702 | 20.232 |
| 150 | 1.139 | 26.80 | 69.48 | 30.85 | 113.40 | 1.982 | 21.506 |
| 200 | 1.097 | 27.98 | 70.74 | 31.90 | 116.85 | 2.559 | 23.178 |
| 250 | 1.075 | 28.62 | 71.36 | 32.43 | 118.63 | 3.148 | 24.202 |
| 300 | 1.062 | 28.99 | 71.71 | 32.74 | 119.66 | 3.744 | 24.899 |
| 350 | 1.054 | 29.23 | 71.93 | 32.93 | 120.30 | 4.344 | 25.421 |

Under 30 K the mesh is too coarse for the few modes that count. By 400 K the strain from warming has passed 1.7% in the mean or 3% in one direction, and a theory of first order gives no value.

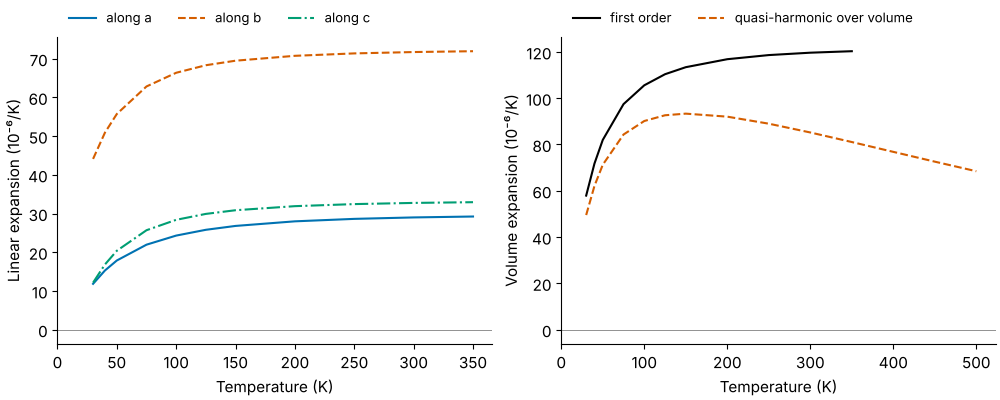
The coefficients of thermal expansion of S18, along the conventional cell's axes to first order (left) and of its volume (right). The first-order curves end before the strain from warming passes 1.7% in the mean or 3% in one direction. The quasi-harmonic curve ends where its least free energy leaves the volumes in the fit, or at 1,000 K.

#### The quasi-harmonic approximation over volume

At each of these volumes the cell's shape and the atoms were relaxed in the static potential, and the phonons were calculated again. Energies are in meV per atom, the static one being measured from the static minimum.

| Change (%) | Volume (Å³/atom) | Static energy | Static pressure (GPa) | Lowest mode (THz) | Mean (THz) | Phonons' free energy at 0 K | 300 K | 600 K | 900 K | In the fit |
| --- | --- | --- | --- | --- | --- | --- | --- | --- | --- | --- |
| −3.5 | 29.178 | 1.49 | 0.476 | 0.01 | 4.093 | 25.39 | −55.26 | −221.21 | −427.04 | yes |
| −2.0 | 29.631 | 0.46 | 0.254 | 0.02i | 4.048 | 25.11 | −56.60 | −223.84 | −430.96 | yes |
| −1.0 | 29.934 | 0.11 | 0.121 | 0.01i | 4.020 | 24.94 | −57.48 | −225.56 | −433.53 | yes |
| 0.0 | 30.236 | 0.00 | 0.000 | 0.04i | 3.994 | 24.77 | −58.27 | −227.12 | −435.87 | yes |
| 1.0 | 30.538 | 0.10 | −0.107 | 0.04i | 3.970 | 24.63 | −58.97 | −228.50 | −437.92 | yes |
| 2.0 | 30.841 | 0.40 | −0.207 | 0.06i | 3.948 | 24.49 | −59.67 | −229.85 | −439.93 | yes |
| 3.5 | 31.294 | 1.17 | −0.337 | 0.07i | 3.919 | 24.31 | −60.55 | −231.58 | −442.51 | yes |
| 5.0 | 31.748 | 2.29 | −0.447 | 0.09i | 3.893 | 24.15 | −61.38 | −233.21 | −444.93 | yes |
| 7.0 | 32.352 | 4.21 | −0.567 | 0.13i | 3.860 | 23.95 | −62.53 | −235.42 | −448.19 | no |
| 9.5 | 33.108 | 7.17 | −0.680 | 0.23i | 3.825 | 23.73 | −63.29 | −236.61 | −449.69 | no |

Modes that are imaginary or under 0.1 THz are left out of the sums, and take their entropy with them. So the fit uses the longest run of volumes round the static one in which a real lowest mode keeps a third of its frequency, the share that is left out changes by under 0.05%, the cell relaxed, and the results lie on smooth curves.

The static energy is fitted by a third-order Birch–Murnaghan curve, which gives the calculated pressures within 0.01 GPa, and the phonons' free energy by a parabola, which misses it at 300 K by at most 0.029 meV per atom. Their sum F is least at the equilibrium volume. There B = V·∂²F/∂V², α = (∂s/∂V)/B with s the entropy, and Cp = Cv + T·V·B·α².

| T (K) | Volume (Å³/atom) | B (GPa) | α volume (10⁻⁶/K) | The same to first order | Cp (J/(K mol of atoms)) |
| --- | --- | --- | --- | --- | --- |
| 0 | 30.4505 | 11.4 | 0.0 | 0.0 | 0.000 |
| 50 | 30.5090 | 11.3 | 71.3 | 82.0 | 12.518 |
| 75 | 30.5687 | 11.3 | 84.3 | 97.4 | 16.027 |
| 100 | 30.6362 | 11.3 | 90.1 | 105.6 | 18.392 |
| 125 | 30.7062 | 11.3 | 92.6 | 110.4 | 20.071 |
| 150 | 30.7775 | 11.3 | 93.3 | 113.4 | 21.276 |
| 200 | 30.9208 | 11.4 | 92.0 | 116.8 | 22.801 |
| 250 | 31.0615 | 11.4 | 89.0 | 118.6 | 23.664 |
| 300 | 31.1971 | 11.5 | 85.2 | 119.7 | 24.190 |
| 350 | 31.3269 | 11.7 | 81.1 | 120.3 | 24.529 |
| 400 | 31.4509 | 11.9 | 76.8 | none | 24.756 |
| 450 | 31.5685 | 12.1 | 72.6 | none | 24.912 |
| 500 | 31.6796 | 12.3 | 68.4 | none | 25.021 |

By 600 K the least free energy has left the volumes in the fit, and no value is given.

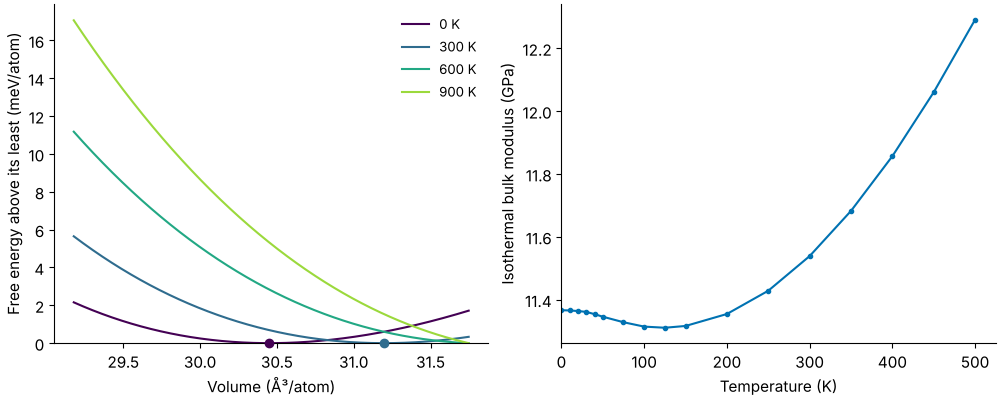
The fitted quasi-harmonic free energy of S18 against volume, each curve measured from its own lowest value, with a dot on each minimum that lies inside the range (left). The bulk modulus is the curvature at the minimum (right).

#### Error bars

The first-order calculation was repeated with a supercell of 84 atoms, a mesh of 6×6×4 and strains of ±1.0%. Its lowest mode is 0.28i THz. At 300 K the two runs give the following.

| Run | α along a (10⁻⁶/K) | along b | along c | α volume | γ = αBV/Cv | Static B (GPa) | Cp (J/(K mol of atoms)) | Entropy (J/(K mol of atoms)) |
| --- | --- | --- | --- | --- | --- | --- | --- | --- |
| Main | 28.99 | 71.71 | 32.74 | 119.66 | 1.06 | 11.55 | 24.90 | 44.99 |
| Repeated | 17.07 | 72.85 | 35.23 | 117.72 | 1.05 | 11.57 | 24.70 | 44.89 |

The fit over volume was repeated without an outer volume.

| Fit | B (GPa) | α volume (10⁻⁶/K) |
| --- | --- | --- |
| All volumes | 11.54 | 85.19 |
| Without the smallest | 11.61 | 84.58 |
| Without the largest | 11.75 | 82.23 |

| Value | Source | Arithmetic | Change |
| --- | --- | --- | --- |
| Volume expansion, first order (10⁻⁶/K) | supercell, mesh and strain | 117.72 − 119.66 | −1.94 |
| Volume expansion, first order (10⁻⁶/K) | the two theories | 85.19 − 119.66 | −34.47 |
| Volume expansion, quasi-harmonic over volume (10⁻⁶/K) | the two theories | 119.66 − 85.19 | 34.47 |
| Volume expansion, quasi-harmonic over volume (10⁻⁶/K) | the fit's range | 82.23 − 85.19 | −2.96 |
| Grüneisen parameter, αBV/Cv | supercell, mesh and strain | 1.05 − 1.06 | −0.01 |
| Grüneisen parameter, αBV/Cv | the two theories | −34.47 × 0.0089, which is BV/Cv in 10⁶ K | −0.31 |
| Cp (J/(K mol of atoms)) | supercell, mesh and strain | 24.70 − 24.90 | −0.20 |
| Cp (J/(K mol of atoms)) | the expansion's bar | 2 × 34.52/134.05 × 1.20, which is Cp − Cv; 134.05 is the sum of the principal expansions without their signs | 0.62 |
| Vibrational entropy (J/(K mol of atoms)) | supercell, mesh and strain | 44.89 − 44.99 | −0.10 |
| Static bulk modulus (GPa) | supercell, mesh and strain | 11.57 − 11.55 | 0.02 |
| Bulk modulus, quasi-harmonic over volume (GPa) | the fit's range | 11.75 − 11.54 | 0.21 |

A value's bar is the root of the sum of the squares of its changes, and at least one in the last place that is printed.

### The polymorph's values

| At 300 K | Value | Error bar | The bar covers |
| --- | --- | --- | --- |
| Volume expansion, first order (10⁻⁶/K) | 119.7 | ±34.5 | supercell, mesh and strain; the two theories |
| Volume expansion, quasi-harmonic over volume (10⁻⁶/K) | 85.2 | ±34.6 | the two theories; the fit's range |
| Grüneisen parameter, αBV/Cv | 1.06 | ±0.31 | supercell, mesh and strain; the two theories |
| Cp (J/(K mol of atoms)) | 24.90 | ±0.65 | supercell, mesh and strain; the expansion's bar |
| Vibrational entropy (J/(K mol of atoms)) | 44.99 | ±0.10 | supercell, mesh and strain |
| Static bulk modulus (GPa) | 11.6 | ±0.1 | supercell, mesh and strain |
| Bulk modulus, quasi-harmonic over volume (GPa) | 11.5 | ±0.2 | the fit's range |
| Cp (J/(g K)) | 0.340 | ±0.009 | supercell, mesh and strain; the expansion's bar |
| Debye temperature of the hot limit, from the mean square frequency (K) | 312 | not calculated | nothing |

The linear expansion of S18 at 300 K, to first order and in 10⁻⁶/K, is:

| Run | Along a | Along b | Along c | Least principal value | Middle | Greatest |
| --- | --- | --- | --- | --- | --- | --- |
| Main | 29.0 | 71.7 | 32.7 | −7.2 | 32.6 | 94.3 |
| Repeated with other settings | 17.1 | 72.9 | 35.2 | 14.7 | 18.9 | 84.1 |

As a test, six supercells were drawn from the harmonic phonons' own distribution of displacements, with zero-point motion. This is the rms force that the harmonic constants miss in them, as a share of the whole, at the first of 100, 300 and 600 K where it passes 40%. A large share need not shift an element's mean frequency much.

| T (K) | All atoms of S18 | Cl | K | Zn | Cs | Au | Tl |
| --- | --- | --- | --- | --- | --- | --- | --- |
| 300 | 42% | 44% | 68% | 37% | 52% | 30% | 66% |

No bar covers anharmonicity beyond the quasi-harmonic level or the functional's error. With the force constants interpolated between the supercell's own wave vectors, S18 has imaginary modes down to 0.04i THz, which are left out of any sum that meets them. They may be artefacts of that interpolation. In S18 42% of the rms force at 300 K isn't harmonic, so its values at that temperature and above are rough. No separate long-range electric term is added to the phonons, so the splitting of longitudinal from transverse optical modes is missing at Γ and rough near it. Values above room temperature assume that the phase survives.

The quasi-harmonic bulk modulus rises on warming here, which is suspect. The scan over volume keeps the shape of least static energy at each volume, and not that of least free energy. In another structure, where that was tested by freeing all six strains, it had left the expansion above 300 K too low. So the quasi-harmonic values are rough, most of all when hot.

## Powder patterns and thermal motion of polymorph S18

DFT here is VASP in r²SCAN+rVV10.

The phonons here are calculated in the learned interatomic potential that was used for the structure search.

A powder pattern is how a laboratory would recognise the phase. The lines' places follow from the cell by Bragg's law, λ = 2d sin θ, and their strengths from the structure factor F = Σ f·exp(−2π² g·U·g)·exp(2πi g·r), summed over the atoms. Here g is the reciprocal vector of length 1/d, r an atom's place, U its tensor of mean square displacements, and f its scattering strength. For X-rays f starts at the atomic number and falls with sin θ/λ, and for neutrons it's a fixed length, which doesn't grow with the atomic number. Both come from standard tables for neutral, natural atoms. The wavelength is set to λ = 1.5406 Å (copper Kα₁) throughout.

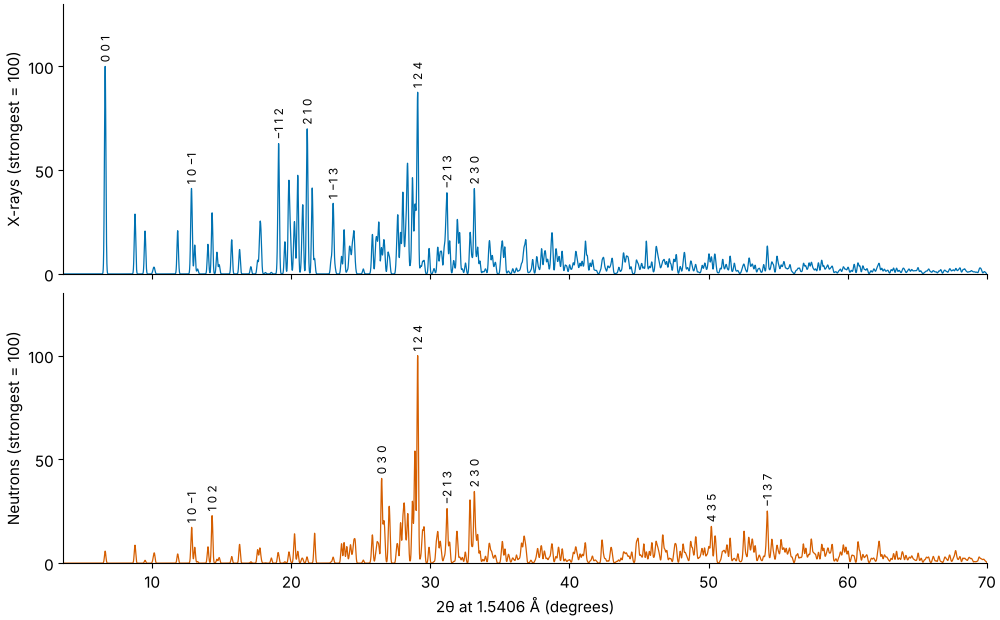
The calculated powder pattern of S18, for X-rays (top) and neutrons (bottom). Lines are given a full width of 0.12°, and some strong peaks are labelled, in the conventional cell of S18, by the reflection that adds the most at their top.

### Polymorph S18

DFT's static cell, in P1, has a = 9.521, b = 10.002 and c = 13.804 Å, with α = 81.8°, β = 76.1° and γ = 88.4°. The thermal strain comes from the learned potential's phonons in twelve strained cells. To first order it is the elastic compliance times Σ E·γ/V, where E is a mode's energy with its zero-point part, γ its Grüneisen tensor and V the volume. At 300 K that gives 0.93%, 2.20% and 1.03% along a, b and c. The cell then has a = 9.609, b = 10.224 and c = 13.948 Å, with α = 80.5°, β = 75.9° and γ = 88.8°, which is 3.8% larger in volume. The fractional coordinates are left as DFT's.

#### Thermal motion

An atom of mass m has U = Σ E·e·e*/(m·ω²), averaged over the mesh's wave vectors and summed over the branches, where E is a mode's energy with its zero-point part and e the atom's part of its eigenvector. These come from the learned potential's harmonic phonons, on a mesh of 8×8×6. A finite mesh misses a little of the longest waves' motion. At 300 K the distinct sites have the following, in Å², with B = 8π²U for the mean.

| Element and Wyckoff letter | x | y | z | Least U | Middle | Greatest | Mean U | B |
| --- | --- | --- | --- | --- | --- | --- | --- | --- |
| Cl a | 0.7490 | 0.6722 | 0.7335 | 0.0435 | 0.0508 | 0.0888 | 0.0610 | 4.82 |
| Cl a | 0.2696 | 0.7053 | 0.4641 | 0.0338 | 0.0527 | 0.0676 | 0.0514 | 4.06 |
| Cl a | 0.1407 | 0.7009 | 0.7464 | 0.0330 | 0.0596 | 0.0659 | 0.0528 | 4.17 |
| Cl a | 0.9482 | 0.2193 | 0.7605 | 0.0327 | 0.0405 | 0.1009 | 0.0580 | 4.58 |
| Cl a | 0.8545 | 0.5755 | 0.0419 | 0.0415 | 0.0624 | 0.0824 | 0.0621 | 4.90 |
| Cl a | 0.5258 | 0.7649 | 0.1792 | 0.0315 | 0.0489 | 0.0781 | 0.0528 | 4.17 |
| Cl a | 0.4119 | 0.7144 | 0.9329 | 0.0367 | 0.0562 | 0.0792 | 0.0574 | 4.53 |
| Cl a | 0.7341 | 0.9342 | 0.9334 | 0.0325 | 0.0381 | 0.0495 | 0.0401 | 3.16 |
| Cl a | 0.1762 | 0.3349 | 0.9121 | 0.0327 | 0.0429 | 0.0723 | 0.0493 | 3.89 |
| Cl a | 0.5648 | 0.2538 | 0.8405 | 0.0325 | 0.0464 | 0.0604 | 0.0465 | 3.67 |
| Cl a | 0.4380 | 0.3088 | 0.1273 | 0.0445 | 0.0569 | 0.0848 | 0.0621 | 4.90 |
| Cl a | 0.3342 | 0.0121 | 0.0394 | 0.0319 | 0.0474 | 0.0679 | 0.0490 | 3.87 |
| Cl a | 0.0817 | 0.2936 | 0.3744 | 0.0303 | 0.0438 | 0.0553 | 0.0431 | 3.41 |
| Cl a | 0.6995 | 0.3233 | 0.5287 | 0.0333 | 0.0521 | 0.0624 | 0.0493 | 3.89 |
| Cl a | 0.7816 | 0.3237 | 0.2520 | 0.0316 | 0.0383 | 0.0886 | 0.0528 | 4.17 |
| Cl a | 0.1248 | 0.6748 | 0.1929 | 0.0478 | 0.0642 | 0.1024 | 0.0715 | 5.64 |
| Cl a | 0.5059 | 0.0569 | 0.3319 | 0.0343 | 0.0450 | 0.0881 | 0.0558 | 4.41 |
| Cl a | 0.9490 | 0.0060 | 0.1398 | 0.0322 | 0.0570 | 0.0752 | 0.0548 | 4.33 |
| Cl a | 0.8310 | 0.0056 | 0.4304 | 0.0262 | 0.0374 | 0.0439 | 0.0359 | 2.83 |
| Cl a | 0.6776 | 0.6858 | 0.4119 | 0.0342 | 0.0494 | 0.0651 | 0.0496 | 3.91 |
| Cl a | 0.4806 | 0.8753 | 0.5898 | 0.0293 | 0.0385 | 0.0757 | 0.0478 | 3.78 |
| Cl a | 0.2829 | 0.0265 | 0.7956 | 0.0285 | 0.0429 | 0.0859 | 0.0525 | 4.14 |
| Cl a | 0.1165 | 0.0110 | 0.5736 | 0.0286 | 0.0347 | 0.0840 | 0.0491 | 3.88 |
| Cl a | 0.3031 | 0.3171 | 0.5901 | 0.0327 | 0.0668 | 0.0738 | 0.0578 | 4.56 |
| K a | 0.0657 | 0.8202 | 0.9672 | 0.0531 | 0.0596 | 0.0885 | 0.0671 | 5.30 |
| Zn a | 0.5185 | 0.8543 | 0.0169 | 0.0324 | 0.0421 | 0.0531 | 0.0425 | 3.36 |
| Zn a | 0.8432 | 0.2458 | 0.3954 | 0.0302 | 0.0343 | 0.0497 | 0.0381 | 3.01 |
| Zn a | 0.1648 | 0.1505 | 0.6848 | 0.0353 | 0.0395 | 0.0508 | 0.0419 | 3.31 |
| Zn a | 0.6147 | 0.9118 | 0.4223 | 0.0302 | 0.0390 | 0.0446 | 0.0379 | 2.99 |
| Zn a | 0.3414 | 0.1744 | 0.8991 | 0.0336 | 0.0372 | 0.0430 | 0.0380 | 3.00 |
| Zn a | 0.2422 | 0.8171 | 0.5976 | 0.0335 | 0.0357 | 0.0427 | 0.0373 | 2.95 |
| Cs a | 0.7211 | 0.0213 | 0.6893 | 0.0272 | 0.0431 | 0.0800 | 0.0501 | 3.95 |
| Cs a | 0.7872 | 0.2500 | 0.0055 | 0.0325 | 0.0394 | 0.0521 | 0.0413 | 3.26 |
| Cs a | 0.1865 | 0.9694 | 0.2987 | 0.0321 | 0.0385 | 0.0675 | 0.0460 | 3.63 |
| Cs a | 0.9830 | 0.4944 | 0.5765 | 0.0455 | 0.0470 | 0.1003 | 0.0643 | 5.07 |
| Cs a | 0.4462 | 0.4325 | 0.3458 | 0.0349 | 0.0541 | 0.0900 | 0.0597 | 4.71 |
| Cs a | 0.4535 | 0.5241 | 0.7071 | 0.0395 | 0.0507 | 0.0949 | 0.0617 | 4.87 |
| Au a | 0.7966 | 0.6168 | 0.8890 | 0.0356 | 0.0471 | 0.0691 | 0.0506 | 3.99 |
| Au a | 0.7415 | 0.8789 | 0.1724 | 0.0300 | 0.0446 | 0.0694 | 0.0480 | 3.79 |
| Au a | 0.4353 | 0.5098 | 0.0276 | 0.0345 | 0.0393 | 0.0832 | 0.0523 | 4.13 |
| Au a | 0.8971 | 0.6842 | 0.2946 | 0.0414 | 0.0486 | 0.0551 | 0.0484 | 3.82 |
| Tl a | 0.0965 | 0.3902 | 0.1387 | 0.0404 | 0.0471 | 0.0690 | 0.0522 | 4.12 |

| T (K) | Mean U of Cl | Mean U of K | Mean U of Zn | Mean U of Cs | Mean U of Au | Mean U of Tl |
| --- | --- | --- | --- | --- | --- | --- |
| 0 | 0.0050 | 0.0065 | 0.0032 | 0.0033 | 0.0025 | 0.0027 |
| 100 | 0.0184 | 0.0232 | 0.0136 | 0.0182 | 0.0168 | 0.0176 |
| 200 | 0.0354 | 0.0450 | 0.0264 | 0.0360 | 0.0333 | 0.0348 |
| 300 | 0.0526 | 0.0671 | 0.0393 | 0.0538 | 0.0498 | 0.0522 |
| 400 | 0.0699 | 0.0892 | 0.0523 | 0.0717 | 0.0664 | 0.0695 |
| 600 | 0.1046 | 0.1336 | 0.0783 | 0.1075 | 0.0995 | 0.1043 |
| 900 | 0.1568 | 0.2003 | 0.1173 | 0.1612 | 0.1493 | 0.1563 |

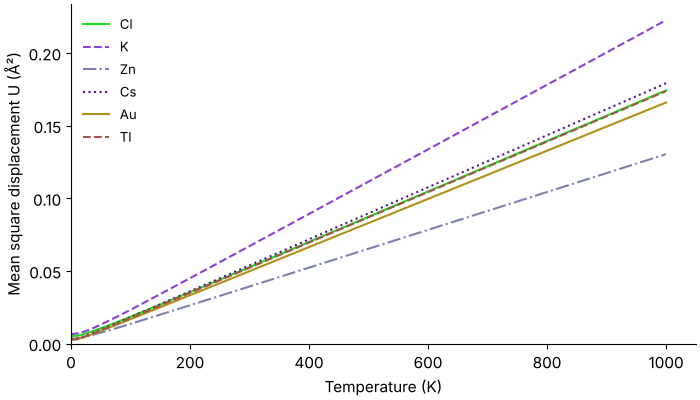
The harmonic mean square displacement along one direction in S18, averaged over directions and over each element's atoms. What remains at 0 K is zero-point motion.

#### The strongest X-ray line, worked through

For 0 0 1, d = 13.3404 Å, so 2θ = 6.62° and sin θ/λ = 0.0375 per Å. Each element's sum is over its atoms in the calculated cell of 42, and holds their phases and thermal factors.

| Element | f (electrons) | Sum, real part | Imaginary part |
| --- | --- | --- | --- |
| Cl | 16.72 | −0.019 | −0.248 |
| K | 18.52 | 0.972 | −0.203 |
| Zn | 29.65 | −1.086 | −0.895 |
| Cs | 54.13 | −1.380 | −0.534 |
| Au | 78.38 | 1.931 | 1.369 |
| Tl | 80.30 | 0.641 | 0.762 |

Adding f times each sum gives |F| = 154.8 electrons. The line's strength is |F|² times the number of equivalent reflections, 2, times the Lorentz and polarisation factor (1 + cos²2θ)/(sin²θ·cos θ) = 596.9. Neutrons have the same form without the factor 1 + cos²2θ.

#### Lines

From 2θ = 3.1° to 70°, 747 distinct reflections reach 1% of the strongest for X-rays or for neutrons. These are the 150 strongest. Reflections that overlap are listed apart.

| h k l | d (Å) | 2θ (°) | Equivalents | X-ray F (electrons) | X-ray strength (strongest = 100) | Neutron F (fm) | Neutron strength (strongest = 100) |
| --- | --- | --- | --- | --- | --- | --- | --- |
| 0 0 1 | 13.3404 | 6.62 | 2 | 154.8 | 100.0 | 11.8 | 11.2 |
| 0 1 0 | 10.0822 | 8.76 | 2 | 110.2 | 28.9 | 19.0 | 16.8 |
| 1 0 0 | 9.3157 | 9.49 | 2 | 101.0 | 20.7 | 8.2 | 2.6 |
| 1 0 1 | 8.7005 | 10.16 | 2 | 37.1 | 2.4 | 15.6 | 8.5 |
| 0 1 −1 | 7.4725 | 11.83 | 2 | 126.8 | 20.8 | 18.3 | 8.6 |
| 1 −1 0 | 6.9131 | 12.80 | 2 | 115.5 | 14.8 | 12.2 | 3.3 |
| 1 0 −1 | 6.8886 | 12.84 | 2 | 148.5 | 24.2 | 35.3 | 27.1 |
| 1 1 0 | 6.7734 | 13.06 | 2 | 114.5 | 13.9 | 26.6 | 14.8 |
| 1 −1 1 | 6.3165 | 14.01 | 2 | 124.6 | 14.3 | 28.9 | 15.3 |
| 1 0 2 | 6.1856 | 14.31 | 2 | 182.9 | 29.5 | 50.3 | 44.5 |
| 0 1 2 | 6.0402 | 14.65 | 2 | 111.5 | 10.4 | 14.7 | 3.6 |
| 1 1 2 | 5.6339 | 15.72 | 2 | 150.4 | 16.5 | 20.6 | 6.2 |
| 1 1 −1 | 5.4393 | 16.28 | 2 | 132.0 | 11.8 | 35.9 | 17.5 |
| 0 2 0 | 5.0411 | 17.58 | 2 | 106.0 | 6.5 | 32.7 | 12.5 |
| 0 2 1 | 4.9959 | 17.74 | 2 | 185.3 | 19.5 | 34.1 | 13.4 |
| 1 −1 2 | 4.9726 | 17.82 | 2 | 168.1 | 15.9 | 16.0 | 2.9 |
| 2 0 0 | 4.6579 | 19.04 | 2 | 129.9 | 8.3 | 26.6 | 7.1 |
| −1 1 2 | 4.6444 | 19.09 | 2 | 344.9 | 58.0 | 20.8 | 4.3 |
| 1 2 1 | 4.5394 | 19.54 | 2 | 182.5 | 15.5 | 11.6 | 1.3 |
| 0 2 −1 | 4.4778 | 19.81 | 2 | 252.8 | 28.9 | 22.6 | 4.7 |
| 1 −2 0 | 4.4721 | 19.84 | 2 | 175.4 | 13.9 | 23.8 | 5.3 |
| 1 0 3 | 4.4588 | 19.90 | 2 | 137.1 | 8.4 | 14.8 | 2.0 |
| 0 0 3 | 4.4468 | 19.95 | 2 | 174.1 | 13.5 | 7.7 | 0.5 |
| 1 2 0 | 4.3961 | 20.18 | 2 | 145.4 | 9.2 | 22.8 | 4.6 |
| 0 2 2 | 4.3845 | 20.24 | 2 | 185.9 | 15.0 | 52.3 | 24.3 |
| 1 1 3 | 4.3349 | 20.47 | 2 | 306.1 | 39.6 | 34.4 | 10.3 |
| 2 −1 0 | 4.2618 | 20.83 | 2 | 264.6 | 28.5 | 18.9 | 3.0 |
| 1 2 2 | 4.2052 | 21.11 | 2 | 186.8 | 13.8 | 6.7 | 0.4 |
| 1 −2 1 | 4.2036 | 21.12 | 2 | 195.5 | 15.1 | 22.7 | 4.2 |
| 2 1 0 | 4.1959 | 21.16 | 2 | 340.3 | 45.7 | 13.6 | 1.5 |
| 2 1 2 | 4.1293 | 21.50 | 2 | 329.4 | 41.4 | 3.1 | 0.1 |
| 2 0 −1 | 4.0970 | 21.67 | 2 | 139.6 | 7.3 | 59.9 | 28.0 |
| 1 −1 3 | 3.8617 | 23.01 | 2 | 313.5 | 32.6 | 27.6 | 5.3 |
| −1 2 2 | 3.7653 | 23.61 | 2 | 164.0 | 8.4 | 52.3 | 18.1 |
| 0 2 −2 | 3.7363 | 23.80 | 2 | 262.5 | 21.3 | 54.4 | 19.2 |
| 2 1 −1 | 3.7079 | 23.98 | 2 | 33.7 | 0.3 | 46.5 | 13.8 |
| 1 0 −3 | 3.6788 | 24.17 | 2 | 189.7 | 10.8 | 28.2 | 5.0 |
| 1 −2 2 | 3.6656 | 24.26 | 2 | 168.1 | 8.4 | 50.3 | 15.8 |
| 0 2 3 | 3.6464 | 24.39 | 2 | 210.4 | 13.0 | 31.5 | 6.2 |
| 1 2 3 | 3.6319 | 24.49 | 2 | 153.4 | 6.8 | 48.8 | 14.6 |
| −1 1 3 | 3.6289 | 24.51 | 2 | 206.2 | 12.3 | 22.0 | 3.0 |
| 2 1 3 | 3.6172 | 24.59 | 2 | 110.8 | 3.5 | 55.1 | 18.5 |
| 2 2 2 | 3.4477 | 25.82 | 2 | 176.7 | 8.1 | 49.4 | 13.6 |
| 2 0 −2 | 3.4443 | 25.85 | 2 | 205.5 | 11.0 | 47.9 | 12.7 |
| 1 0 4 | 3.4159 | 26.06 | 2 | 208.8 | 11.1 | 33.3 | 6.0 |
| 1 1 4 | 3.4067 | 26.14 | 2 | 174.5 | 7.7 | 25.6 | 3.6 |
| 2 −2 1 | 3.4029 | 26.17 | 2 | 158.3 | 6.3 | 48.3 | 12.6 |
| 2 2 0 | 3.3867 | 26.29 | 2 | 302.4 | 22.9 | 48.0 | 12.4 |
| −2 1 2 | 3.3642 | 26.47 | 2 | 183.3 | 8.3 | 62.4 | 20.6 |
| 0 3 0 | 3.3607 | 26.50 | 2 | 136.7 | 4.6 | 106.5 | 59.9 |
| 2 −1 3 | 3.3446 | 26.63 | 2 | 227.4 | 12.6 | 74.8 | 29.3 |
| 0 1 4 | 3.3346 | 26.71 | 2 | 178.6 | 7.7 | 64.6 | 21.7 |
| 1 1 −3 | 3.3055 | 26.95 | 2 | 198.3 | 9.3 | 20.8 | 2.2 |
| 1 2 −2 | 3.2988 | 27.01 | 2 | 58.5 | 0.8 | 73.2 | 27.3 |
| −2 2 1 | 3.2920 | 27.06 | 2 | 170.0 | 6.8 | 82.1 | 34.2 |
| 1 3 1 | 3.2325 | 27.57 | 2 | 189.2 | 8.1 | 51.4 | 12.9 |
| 0 3 2 | 3.2224 | 27.66 | 2 | 343.2 | 26.5 | 53.1 | 13.7 |
| −1 2 3 | 3.2000 | 27.86 | 2 | 252.6 | 14.1 | 85.3 | 34.9 |
| 1 −3 0 | 3.1822 | 28.02 | 2 | 417.8 | 38.2 | 86.7 | 35.7 |
| 2 2 3 | 3.1709 | 28.12 | 2 | 185.5 | 7.5 | 99.2 | 46.5 |
| 2 1 −2 | 3.1637 | 28.18 | 2 | 86.9 | 1.6 | 43.3 | 8.8 |
| 2 −2 2 | 3.1582 | 28.23 | 2 | 282.2 | 17.1 | 50.5 | 11.9 |
| −1 3 1 | 3.1474 | 28.33 | 2 | 385.2 | 31.7 | 57.3 | 15.3 |
| 1 3 2 | 3.1424 | 28.38 | 2 | 302.5 | 19.5 | 72.6 | 24.5 |
| 0 3 −1 | 3.1386 | 28.41 | 2 | 215.1 | 9.8 | 46.5 | 10.0 |
| 1 −2 3 | 3.1085 | 28.70 | 2 | 330.7 | 22.7 | 90.8 | 37.5 |
| 3 0 0 | 3.1052 | 28.73 | 2 | 350.1 | 25.4 | 70.3 | 22.4 |
| 0 2 −3 | 3.0915 | 28.86 | 2 | 70.8 | 1.0 | 73.8 | 24.5 |
| 1 −1 4 | 3.0874 | 28.90 | 2 | 349.1 | 25.0 | 136.3 | 83.2 |
| 2 2 −1 | 3.0777 | 28.99 | 2 | 266.6 | 14.5 | 27.5 | 3.4 |
| 3 1 1 | 3.0682 | 29.08 | 2 | 377.1 | 28.7 | 146.0 | 94.5 |
| 1 2 4 | 3.0670 | 29.09 | 2 | 529.9 | 56.7 | 150.3 | 100.0 |
| 3 −1 1 | 3.0357 | 29.40 | 2 | 65.2 | 0.8 | 47.8 | 9.9 |
| 3 1 2 | 3.0312 | 29.44 | 2 | 157.4 | 4.9 | 69.3 | 20.8 |
| 0 1 −4 | 3.0213 | 29.54 | 2 | 69.4 | 0.9 | 44.1 | 8.3 |
| 0 2 4 | 3.0201 | 29.55 | 2 | 160.1 | 5.0 | 73.2 | 23.0 |
| 3 −1 0 | 2.9849 | 29.91 | 2 | 222.2 | 9.4 | 43.8 | 8.0 |
| 3 −1 2 | 2.9358 | 30.42 | 2 | 39.0 | 0.3 | 63.9 | 16.6 |
| −1 1 4 | 2.9267 | 30.52 | 2 | 240.2 | 10.5 | 69.5 | 19.5 |
| 1 3 3 | 2.9102 | 30.70 | 2 | 214.6 | 8.3 | 57.7 | 13.3 |
| 3 0 3 | 2.9002 | 30.81 | 2 | 228.6 | 9.3 | 36.7 | 5.3 |
| 2 0 −3 | 2.8837 | 30.99 | 2 | 252.1 | 11.2 | 35.6 | 5.0 |
| 3 0 −1 | 2.8734 | 31.10 | 2 | 318.1 | 17.7 | 50.7 | 10.0 |
| −2 1 3 | 2.8646 | 31.20 | 2 | 452.5 | 35.6 | 112.0 | 48.7 |
| 2 −1 4 | 2.8477 | 31.39 | 2 | 299.7 | 15.4 | 67.8 | 17.6 |
| −3 1 1 | 2.8039 | 31.89 | 2 | 229.4 | 8.7 | 78.4 | 22.9 |
| 2 3 1 | 2.7990 | 31.95 | 2 | 348.7 | 20.1 | 54.1 | 10.9 |
| 1 2 −3 | 2.7861 | 32.10 | 2 | 338.3 | 18.7 | 33.0 | 4.0 |
| 2 −3 0 | 2.7523 | 32.51 | 2 | 147.2 | 3.4 | 50.7 | 9.2 |
| 3 2 1 | 2.7258 | 32.83 | 2 | 178.4 | 5.0 | 71.3 | 17.9 |
| 3 1 −1 | 2.7245 | 32.85 | 2 | 168.3 | 4.4 | 78.5 | 21.7 |
| 3 −1 3 | 2.7239 | 32.85 | 2 | 132.3 | 2.7 | 54.9 | 10.6 |
| −1 2 4 | 2.7115 | 33.01 | 2 | 201.3 | 6.2 | 61.2 | 13.1 |
| 2 −3 1 | 2.7005 | 33.15 | 2 | 268.2 | 11.0 | 75.4 | 19.7 |
| 1 1 −4 | 2.6994 | 33.16 | 2 | 295.1 | 13.3 | 77.3 | 20.7 |
| 2 3 0 | 2.6993 | 33.16 | 2 | 330.2 | 16.6 | 85.2 | 25.1 |
| −2 3 1 | 2.6905 | 33.27 | 2 | 157.0 | 3.7 | 70.6 | 17.1 |
| 3 −2 1 | 2.6806 | 33.40 | 2 | 271.6 | 11.1 | 86.4 | 25.5 |
| 0 0 5 | 2.6681 | 33.56 | 2 | 116.1 | 2.0 | 56.1 | 10.6 |
| 2 1 5 | 2.6198 | 34.20 | 2 | 160.7 | 3.7 | 51.4 | 8.6 |
| 2 0 5 | 2.6060 | 34.39 | 2 | 149.2 | 3.1 | 53.1 | 9.1 |
| 1 −1 5 | 2.5482 | 35.19 | 2 | 302.2 | 12.2 | 71.4 | 15.8 |
| 0 2 5 | 2.5375 | 35.34 | 2 | 290.4 | 11.2 | 35.2 | 3.8 |
| −2 3 2 | 2.5359 | 35.37 | 2 | 120.5 | 1.9 | 56.0 | 9.7 |
| 1 4 2 | 2.4569 | 36.54 | 2 | 181.6 | 4.1 | 69.6 | 14.0 |
| −1 4 1 | 2.4476 | 36.69 | 2 | 121.4 | 1.8 | 51.8 | 7.7 |
| 2 0 −4 | 2.4437 | 36.75 | 2 | 239.3 | 7.0 | 71.9 | 14.8 |
| 2 −1 5 | 2.4363 | 36.86 | 2 | 288.0 | 10.0 | 59.2 | 10.0 |
| 2 2 −3 | 2.3832 | 37.71 | 2 | 120.4 | 1.7 | 65.8 | 11.8 |
| −1 4 2 | 2.3709 | 37.92 | 2 | 129.0 | 1.9 | 57.9 | 9.1 |
| 3 3 2 | 2.3548 | 38.19 | 2 | 196.5 | 4.3 | 62.2 | 10.3 |
| 2 −3 3 | 2.3501 | 38.27 | 2 | 284.7 | 9.0 | 32.8 | 2.9 |
| 3 0 5 | 2.3236 | 38.72 | 2 | 198.2 | 4.3 | 57.4 | 8.6 |
| 3 1 −3 | 2.1918 | 41.15 | 2 | 299.1 | 8.5 | 64.3 | 9.7 |
| −3 3 2 | 2.1336 | 42.33 | 2 | 139.8 | 1.7 | 64.4 | 9.2 |
| −4 1 2 | 2.0349 | 44.49 | 2 | 44.4 | 0.2 | 63.7 | 8.3 |
| −2 4 3 | 2.0214 | 44.80 | 2 | 268.3 | 5.6 | 86.9 | 15.2 |
| 3 4 1 | 1.9986 | 45.34 | 2 | 203.5 | 3.2 | 95.1 | 17.8 |
| −3 3 3 | 1.9912 | 45.52 | 2 | 333.9 | 8.4 | 51.0 | 5.1 |
| 2 −4 3 | 1.9748 | 45.92 | 2 | 221.6 | 3.6 | 77.5 | 11.6 |
| 2 4 −2 | 1.9433 | 46.71 | 2 | 192.9 | 2.7 | 72.0 | 9.7 |
| 0 1 7 | 1.9316 | 47.00 | 2 | 168.7 | 2.0 | 67.9 | 8.5 |
| 3 −4 2 | 1.9091 | 47.59 | 2 | 159.0 | 1.7 | 69.7 | 8.8 |
| 0 0 7 | 1.9058 | 47.68 | 2 | 327.9 | 7.3 | 69.4 | 8.7 |
| 1 −4 4 | 1.8878 | 48.16 | 2 | 162.8 | 1.8 | 89.4 | 14.2 |
| 0 4 −4 | 1.8681 | 48.70 | 2 | 169.7 | 1.9 | 68.5 | 8.2 |
| 3 1 7 | 1.8555 | 49.06 | 2 | 186.2 | 2.2 | 88.3 | 13.4 |
| 4 2 −2 | 1.8539 | 49.10 | 2 | 161.7 | 1.7 | 72.8 | 9.1 |
| 2 −4 4 | 1.8328 | 49.70 | 2 | 177.0 | 1.9 | 81.8 | 11.3 |
| 4 3 5 | 1.8161 | 50.19 | 2 | 273.5 | 4.5 | 116.7 | 22.6 |
| 2 3 7 | 1.8076 | 50.45 | 2 | 225.7 | 3.0 | 70.8 | 8.2 |
| 3 −3 5 | 1.8060 | 50.49 | 2 | 120.0 | 0.9 | 75.0 | 9.2 |
| 5 −2 2 | 1.7788 | 51.32 | 2 | 93.4 | 0.5 | 89.4 | 12.8 |
| −5 1 1 | 1.7718 | 51.54 | 2 | 321.7 | 5.9 | 104.1 | 17.2 |
| 5 1 5 | 1.7407 | 52.53 | 2 | 199.7 | 2.2 | 87.4 | 11.7 |
| 5 0 5 | 1.7401 | 52.55 | 2 | 144.9 | 1.1 | 84.7 | 11.0 |
| 2 1 8 | 1.7306 | 52.86 | 2 | 218.9 | 2.6 | 85.6 | 11.2 |
| −1 4 6 | 1.7298 | 52.89 | 2 | 178.0 | 1.7 | 81.1 | 10.0 |
| 1 −4 5 | 1.7225 | 53.13 | 2 | 183.8 | 1.8 | 77.1 | 9.0 |
| 4 2 −3 | 1.7158 | 53.35 | 2 | 235.0 | 2.9 | 84.5 | 10.7 |
| 0 1 8 | 1.6907 | 54.21 | 2 | 176.2 | 1.6 | 76.3 | 8.5 |
| 5 0 −2 | 1.6906 | 54.21 | 2 | 181.9 | 1.7 | 77.2 | 8.7 |
| −1 3 7 | 1.6900 | 54.23 | 2 | 333.3 | 5.6 | 115.6 | 19.5 |
| 1 6 1 | 1.6777 | 54.66 | 2 | 278.2 | 3.9 | 73.8 | 7.9 |
| 5 2 −1 | 1.6621 | 55.22 | 2 | 232.2 | 2.6 | 94.7 | 12.7 |
| −1 6 3 | 1.6195 | 56.80 | 2 | 211.6 | 2.0 | 98.5 | 13.2 |
| 2 6 3 | 1.6047 | 57.37 | 2 | 186.0 | 1.5 | 78.8 | 8.3 |
| 6 1 3 | 1.5817 | 58.29 | 2 | 256.9 | 2.8 | 89.5 | 10.4 |
| 2 5 −3 | 1.5668 | 58.90 | 2 | 133.8 | 0.8 | 87.6 | 9.9 |
| 1 5 7 | 1.5400 | 60.02 | 2 | 194.5 | 1.5 | 81.2 | 8.2 |

### Limits

As a test, six supercells were drawn from the harmonic phonons' own distribution of displacements, with zero-point motion. This is the rms force that the harmonic constants miss in them, as a share of the whole, at the first of 100, 300 and 600 K where it passes 40%. A large share need not shift an element's mean frequency much.

| T (K) | All atoms of S18 | Cl | K | Zn | Cs | Au | Tl |
| --- | --- | --- | --- | --- | --- | --- | --- |
| 300 | 42% | 44% | 68% | 37% | 52% | 30% | 66% |

Texture, absorption, anomalous scattering and diffuse scattering are left out. With the force constants interpolated between the supercell's own wave vectors, S18 has imaginary modes down to 0.04i THz, which are left out of any sum that meets them. They may be artefacts of that interpolation. In S18 42% of the rms force at 300 K isn't harmonic, so its values at that temperature and above are rough. No separate long-range electric term is added to the phonons, so the splitting of longitudinal from transverse optical modes is missing at Γ and rough near it.
